# Simulated properties of CaSm5Po4P3, polymorph S58

The nominal charges in CaSm5Po4P3 are Ca +2, Sm +3, Po -2 and P -3. A structure search gave the polymorphs and their orderings their names. PET-MAD and PET-OMat are open learned potentials, and are named wherever they're used. Our DFT code, like VASP, is a plane-wave DFT code. These logs supplement a report on the compound, whose other calculations supply the inputs that aren't derived here.

S58, an ordered state, as relaxed in r²SCAN+rVV10 with no U, in fractional coordinates:
Pm; a 7.347, b 4.251, c 26.093, α 90.0, β 95.0, γ 90.0
Ca 1a 0.297 0.000 0.933
Ca 1b 0.796 0.500 0.932
Sm 1b 0.655 0.500 0.517
Sm 1b 0.553 0.500 0.221
Sm 1a 0.668 0.000 0.054
Sm 1b 0.423 0.500 0.813
Sm 1b 0.599 0.500 0.353
Sm 1a 0.884 0.000 0.651
Sm 1a 0.053 0.000 0.221
Sm 1b 0.168 0.500 0.054
Sm 1a 0.930 0.000 0.812
Sm 1a 0.093 0.000 0.354
Po 1b 0.862 0.500 0.140
Po 1a 0.242 0.000 0.729
Po 1b 0.955 0.500 0.429
Po 1a 0.451 0.000 0.430
Po 1a 0.361 0.000 0.140
Po 1b 0.724 0.500 0.728
Po 1b 0.040 0.500 0.578
Po 1a 0.501 0.000 0.587
P 1b 0.109 0.500 0.869
P 1b 0.486 0.500 0.003
P 1a 0.739 0.000 0.283
P 1a 0.610 0.000 0.868
P 1a 0.985 0.000 0.003
P 1b 0.240 0.500 0.284
Ca has 6 P at 2.94–3.06 Å; Sm has 6 Po/P at 2.79–3.36 Å.
By those neighbours, the Ca polyhedra share edges with one another and form sheets; the Sm polyhedra share corners, edges and faces with one another and form sheets. All the bonds between cations and anions together form a three-dimensional network.

A calculation below may use another cell or other axes, or relax the structure again.

## Magnetism of CaSm5Po4P3, polymorph S58

These runs look for the magnetic ground state. They fix a Hubbard U, try several fillings of the open shells, and go on to compare spin orders where there are any to compare.

Starting structure, polymorph S58, as r²SCAN+rVV10 relaxed it
atoms  volume (Å³ an atom)
26     31.224

Our DFT code, linear response in r²SCAN+U, polymorph S58, in a first state, with U in = Sm 4.0 eV, cell repeated 2×1×1
Crystal: 52 atoms, lattice volume = 1623.663 Å³
The response gave no U.

Mean energy of the shell's filled levels (eV), polymorph S58, and the U at which r²SCAN+U meets HSE06: U in + (HSE06 − at U in) / (at U in + 1 − at U in)
element  measured from                       HSE06   at U in  at U in + 1  U (eV)
Sm       the mean of the filled Po p levels  -2.278  -2.06    -2.886       4.26

Our DFT code, linear response in r²SCAN+U, polymorph S58, in the lowest state of the search below, with U in = Sm 4.26 eV, cell repeated 2×1×1
Crystal: 52 atoms, lattice volume = 1623.663 Å³
The response gave no U.

Mean energy of the shell's filled levels (eV), polymorph S58, and the U at which r²SCAN+U meets HSE06: U in + (HSE06 − at U in) / (at U in + 1 − at U in)
element  measured from                       HSE06   at U in  at U in + 1  U (eV)
Sm       the mean of the filled Po p levels  -2.255  -2.23    -3.067       4.29

U by element, polymorph S58. The U used comes from the state before the last search, as the mean over that element's sites, and the last column is how far it moves when recalculated in that search's lowest state
element  U used (eV)  from              change (eV)
Sm       4.26         matched to HSE06  0.03

Occupation-matrix control in r²SCAN+U, polymorph S58, Sm with 5 electrons: 37 of 37 starts converged (its two orbital bases give 37 distinct high-spin fillings), and the lowest 10 are listed.

start                                          above lowest (eV an ion)  gap (eV)  moments (μB)
↑ x3 y3 z3 x(y2-z2) xyz, ↓ none                0.0000                    0.00      P |m| 0.04 to 0.11 Sm |m| 5.08 to 5.48 Po |m| 0.01 to 0.11
↑ x3 y3 z3 y(z2-x2) xyz, ↓ none                0.0015                    0.00      P |m| 0.03 to 0.11 Sm |m| 5.08 to 5.48 Po |m| 0.01 to 0.11
↑ x3 y3 z3 x(y2-z2) z(x2-y2), ↓ none           0.0026                    0.00      P |m| 0.07 to 0.14 Sm |m| 5.08 to 5.45 Po |m| 0.01 to 0.10
↑ y3 x(y2-z2) y(z2-x2) z(x2-y2) xyz, ↓ none    0.0028                    0.00      P |m| 0.07 to 0.13 Sm |m| 5.08 to 5.46
↑ z3 yz2 z(x2-y2) x(x2-3y2) y(3x2-y2), ↓ none  0.0030                    0.00      P |m| 0.07 to 0.14 Sm |m| 5.08 to 5.46 Po |m| 0.01 to 0.11
↑ x3 x(y2-z2) y(z2-x2) z(x2-y2) xyz, ↓ none    0.0034                    0.00      P |m| 0.07 to 0.13 Sm |m| 5.08 to 5.46
↑ xz2 yz2 z(x2-y2) xyz y(3x2-y2), ↓ none       0.0034                    0.00      P |m| 0.07 to 0.13 Sm |m| 5.08 to 5.45
↑ x3 y3 x(y2-z2) z(x2-y2) xyz, ↓ none          0.0034                    0.00      P |m| 0.06 to 0.13 Sm |m| 5.08 to 5.45
↑ z3 xz2 yz2 z(x2-y2) y(3x2-y2), ↓ none        0.0034                    0.00      P |m| 0.06 to 0.14 Sm |m| 5.08 to 5.45
↑ xz2 yz2 z(x2-y2) xyz x(x2-3y2), ↓ none       0.0035                    0.00      P |m| 0.07 to 0.13 Sm |m| 5.07 to 5.45

The routes to the ground state at that U, polymorph S58. Each is named for its start, which the run is free to leave. The fillings tried have the nominal charge's count of electrons, or one within an electron of it. Where none of them beat the state that the search began with, an element's lowest filling is that state's
route                          E (eV)         gap (eV)  moments (μB)
lowest of all                  -226045.91505  0.0       P -0.08,-0.09,-0.04,-0.07,-0.09,-0.11 Sm |m| 5.08 to 5.48 Po -0.06,+0.02,-0.10,-0.09,-0.01,-0.07,-0.01,-0.11
each element's lowest filling  -226045.87577  0.0       P -0.08,-0.09,-0.13,-0.07,-0.09,-0.13 Sm |m| 5.08 to 5.45 Po -0.08,+0.02,-0.08,-0.08,-0.08,-0.07,-0.01,-0.11
Our code's search              -226044.45771  0.0       P -0.08,-0.09,-0.01,-0.11,-0.08,-0.09 Sm |m| 3.04 to 5.50 Po -0.05,-0.19,-0.08,-0.05,-0.01,-0.06,-0.01,-0.12
U-ramping                      not converged            none

Unlike fillings after relaxation of the cell and atoms in r²SCAN+U+D4, polymorph S58. The spin orders are calculated on filling 2
state      atoms  volume (Å³ an atom)  space group  E (eV)         gap (eV)  moments (μB)
filling 1  26     32.138               P1           -226054.02085  0.0       P -0.09,-0.10,-0.15,-0.09,-0.10,-0.14 Sm |m| 5.07 to 5.87 Po -0.11,-0.10,-0.04,-0.11,-0.10,-0.12,-0.03,-0.15
filling 2  26     32.13                P1           -226054.04307  0.0       P -0.09,-0.10,-0.15,-0.09,-0.10,-0.14 Sm |m| 5.07 to 5.89 Po -0.11,-0.10,-0.04,-0.05,-0.10,-0.14,+0.02,-0.06

The primitive cell to which the supercells and wavevectors below refer, and its spins, polymorph S58
a =   4.2114   0.0011  -0.1617  (Å; length 4.214)
b =   0.0101   7.2826   0.0746  (Å; length 7.283)
c =  -0.9528   3.1412  27.3070  (Å; length 27.504)
element  fractional position   moment (μB)
Sm       0.2977 0.7072 0.4929  -5.88
Sm       0.4457 0.5788 0.7835  +5.65
Sm       0.0254 0.6696 0.9461  +5.08
Sm       0.6400 0.3893 0.1797  +5.07
Sm       0.3790 0.6444 0.6552  +5.19
Sm       0.2216 0.7888 0.3431  +5.80
Sm       0.9448 0.0802 0.7831  +5.70
Sm       0.5252 0.1694 0.9461  +5.08
Sm       0.1401 0.8958 0.1792  +5.08
Sm       0.8782 0.1374 0.6548  +5.21

Collinear spin orders in r²SCAN+U, polymorph S58, with the occupation matrices held (which in tests changed such energies by up to about a third): the lowest 14 of 57, each against parallel spins in its own supercell (rows of the matrix on the primitive cell)
supercell    spins                 above parallel (meV a primitive cell)  gap (eV)
100/011/002  uududdududuuddduuddd  -96.999                                0.00
100/010/001  uududdudud            -92.997                                0.00
100/010/001  uududduddd            -88.538                                0.00
100/010/001  uududuuddd            -87.670                                0.00
100/010/001  uuddduudud            -87.380                                0.00
100/010/001  uuddddudud            -86.855                                0.00
100/010/001  uuddduuddd            -86.258                                0.00
100/010/001  uduudddudu            -69.487                                0.00
100/010/001  uudduuudud            -63.650                                0.00
100/011/002  uuuudduddudduduuddud  -63.329                                0.00
100/010/001  uduuddduud            -62.455                                0.00
100/011/002  duuudududuudududddud  -60.607                                0.00
100/011/002  duududddduuduuduuuud  -59.305                                0.00
100/010/001  udududdudu            -58.749                                0.00

The order that is called the lowest from here on, polymorph S58
uududdududuuddduuddd in 100/011/002

Heisenberg fit, E = −Σ J s·s′ over pairs of unit spins within 7.0 Å, polymorph S58: 57 orders, rms energy 50.883 meV, rms miss of an order that is left out 13.126 meV
pair   distance (Å)  pairs a cell  J (meV)         error (meV)
Sm–Sm  3.49–3.49     2             -0.487          1.288
Sm–Sm  4.08–4.08     1             0.753           1.730
Sm–Sm  4.16–4.17     4             0.292           0.645
Sm–Sm  4.20–4.22     18            0.356           0.158
Sm–Sm  4.24–4.26     4             -0.505          0.627
Sm–Sm  4.42–4.42     1             -3.499          1.647
Sm–Sm  4.47–4.47     1             -1.328          1.639
Sm–Sm  5.04–5.06     6             -1.651          0.473
Sm–Sm  5.43–5.45     2             0.193           0.886
Sm–Sm  5.45–5.47     5             -1.915          0.706
Sm–Sm  5.47–5.49     4             -1.647          0.928
Sm–Sm  5.50–5.50     1             not determined
Sm–Sm  5.85–5.85     1             not determined
Sm–Sm  5.88–5.88     1             not determined
Sm–Sm  6.01–6.03     2             not determined
Sm–Sm  6.06–6.07     2             not determined
Sm–Sm  6.10–6.11     2             not determined
Sm–Sm  6.12–6.13     3             not determined
Sm–Sm  6.15–6.15     1             not determined
Sm–Sm  6.22–6.23     2             not determined
Sm–Sm  6.57–6.58     5             not determined
Sm–Sm  6.59–6.59     1             not determined
Sm–Sm  6.79–6.80     4             not determined
Sm–Sm  6.81–6.82     2             not determined

Classical Monte Carlo on the fitted couplings, without anisotropy, polymorph S58. Those that aren't determined keep the damped fit's own values. The order parameter m is the root of the spins' share in their strongest wavevector, and the other columns are the largest cell's. χ is from the net moment's mean square with nothing subtracted, so in a cell with a net moment it grows with the cell
T (K)  m, 640 spins  m, 1440 spins  m, 3200 spins  C (k_B a spin)  χ (μB/T a spin)  net moment / saturation  wavevector
7.35   0.874         0.873          0.872          1.02            26.5             0.097                    0 0 0
9.76   0.831         0.830          0.827          1.02            14.6             0.083                    0 0 0
12.1   0.784         0.785          0.783          1.17            8.48             0.070                    0 0 0
16     0.651         0.707          0.697          1.18            3.7              0.053                    0 0 0
20     0.601         0.608          0.631          1.10            2.05             0.044                    0 0 0
26.3   0.511         0.482          0.437          1.10            0.468            0.023                    0 0 0.5
34.9   0.381         0.343          0.309          1.29            0.228            0.018                    0 0 0
46.3   0.230         0.167          0.123          0.48            0.0927           0.013                    0 0.1 0
57.2   0.216         0.152          0.107          0.19            0.0761           0.013                    0 0.1 0.5

Peaks in that Monte Carlo, polymorph S58
spins  peak of m's variance (K)  maximum of smoothed C (K)  its height (k_B a spin)
640    22.88                     32.5                       1.20
1440   25.22                     34.9                       1.23
3200   23.0                      12.9                       1.30
peak of m's variance for 8 sets of couplings drawn from the fit's errors, each cooled through half as many temperatures, 640 spins (K): 9.57, 20.26, 19.37, 21.72, 21.43, 23.84, 11.31, 10.08
their standard deviation (K): 5.86
m at the lowest temperature (1.55 K), from the smallest cell to the largest: 0.973, 0.973, 0.973
the largest cell's strongest wavevector at the 43 temperatures below the peak: 0 0 0 at 43
its highest m there: 0.973

The lowest order after its own relaxation in r²SCAN+U+D4, polymorph S58. A supercell has its own k-mesh, so this energy doesn't compare with the primitive cell's
state         atoms  volume (Å³ an atom)  space group  E (eV)         gap (eV)  moments (μB)
lowest order  52     32.188               Cm           -452108.25212  0.0       Sm |m| 5.08 to 5.89

The calculations on polymorph S58 stopped here
The hybrid's relaxation didn't end.

### Limits

An order is the lowest only among the collinear ones that were tried, and on the one state of the open shells that they started from. Any temperature is for classical spins with fitted couplings. For an open f shell that isn't half filled, those leave out the shell's large anisotropy, and the temperature is no prediction.

## Powder patterns and thermal motion of polymorph S58

DFT here is VASP in r²SCAN+rVV10.

The potential here is PET-MAD (pet-mad-s v1.6.0), an open one that learned r²SCAN and covers these elements. It has no spin–orbit coupling, and no bar covers that. Po is given a mass of 208.98, and the heat and damage of radioactive decay are left out.

A powder pattern is how a laboratory would recognise the phase. The lines' places follow from the cell by Bragg's law, λ = 2d sin θ, and their strengths from the structure factor F = Σ f·exp(−2π² g·U·g)·exp(2πi g·r), summed over the atoms. Here g is the reciprocal vector of length 1/d, r an atom's place, U its tensor of mean square displacements, and f its scattering strength. For X-rays f starts at the atomic number and falls with sin θ/λ, and for neutrons it's a fixed length, which doesn't grow with the atomic number. Both come from standard tables for neutral, natural atoms. The wavelength is set to λ = 1.5406 Å (copper Kα₁) throughout.

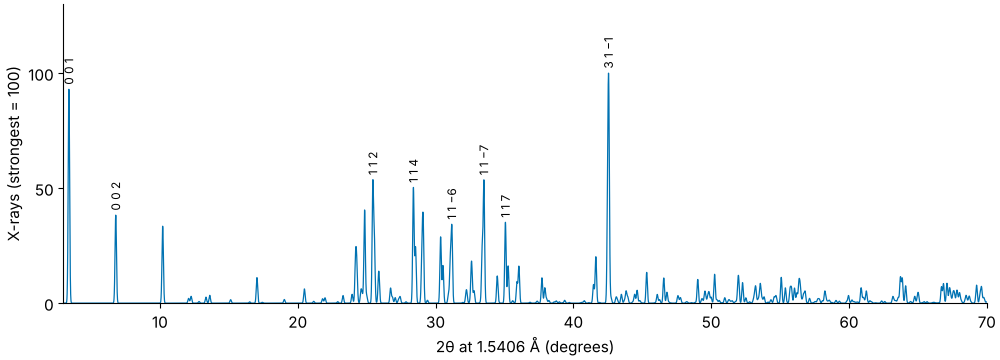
The calculated powder pattern of S58, for X-rays. Lines are given a full width of 0.12°, and some strong peaks are labelled, in the conventional cell of S58, by the reflection that adds the most at their top.

### Polymorph S58

DFT's static cell, in Pm, has a = 7.347, b = 4.251 and c = 26.093 Å, with α = 90.0°, β = 95.0° and γ = 90.0°. No thermal expansion could be calculated for it, so that cell is used, and a warm sample's lines would shift.

Its harmonic phonons in PET-MAD aren't all real as interpolated, so no thermal factors are applied, and the lines at high angles are too strong.

#### The strongest X-ray line, worked through

For 0 0 1, d = 25.9922 Å, so 2θ = 3.40° and sin θ/λ = 0.0192 per Å. Each element's sum is over its atoms in the calculated cell of 26, and holds their phases.

| Element | f (electrons) | Sum, real part | Imaginary part |
| --- | --- | --- | --- |
| P | 14.92 | 2.937 | 0.521 |
| Ca | 19.85 | 1.822 | −0.824 |
| Sm | 61.75 | 0.233 | 1.460 |
| Po | 83.77 | −2.534 | −0.572 |

Adding f times each sum gives |F| = 122.6 electrons. The line's strength is |F|² times the number of equivalent reflections, 2, times the Lorentz and polarisation factor (1 + cos²2θ)/(sin²θ·cos θ) = 2274.2.

#### Lines

From 2θ = 3.1° to 70°, 187 distinct reflections reach 1% of the strongest for X-rays. These are the 150 strongest. Reflections that overlap are listed apart.

| h k l | d (Å) | 2θ (°) | Equivalents | X-ray F (electrons) | X-ray strength (strongest = 100) |
| --- | --- | --- | --- | --- | --- |
| 0 0 1 | 25.9922 | 3.40 | 2 | 122.6 | 100.0 |
| 0 0 2 | 12.9961 | 6.80 | 2 | 157.6 | 41.1 |
| 0 0 3 | 8.6641 | 10.20 | 2 | 221.8 | 36.0 |
| 1 0 0 | 7.3186 | 12.08 | 2 | 65.3 | 2.2 |
| 1 0 −1 | 7.2116 | 12.26 | 2 | 79.4 | 3.2 |
| 1 0 −2 | 6.6305 | 13.34 | 2 | 81.4 | 2.8 |
| 0 0 4 | 6.4980 | 13.62 | 2 | 94.8 | 3.7 |
| 1 0 −3 | 5.8495 | 15.13 | 2 | 70.0 | 1.6 |
| 0 0 5 | 5.1984 | 17.04 | 2 | 215.2 | 11.9 |
| 1 0 4 | 4.6604 | 19.03 | 2 | 91.0 | 1.7 |
| 0 0 6 | 4.3320 | 20.49 | 2 | 194.2 | 6.7 |
| 1 0 5 | 4.0728 | 21.80 | 2 | 115.2 | 2.1 |
| 0 1 2 | 4.0405 | 21.98 | 4 | 90.5 | 2.5 |
| 0 1 3 | 3.8165 | 23.29 | 4 | 114.7 | 3.6 |
| 0 0 7 | 3.7132 | 23.95 | 2 | 180.3 | 4.1 |
| 1 1 0 | 3.6761 | 24.19 | 4 | 256.7 | 16.4 |
| 2 0 −1 | 3.6683 | 24.24 | 2 | 256.0 | 8.1 |
| 1 1 −1 | 3.6624 | 24.28 | 4 | 181.2 | 8.1 |
| 2 0 0 | 3.6593 | 24.30 | 2 | 195.2 | 4.7 |
| 1 1 1 | 3.6179 | 24.59 | 4 | 150.8 | 5.5 |
| 2 0 −2 | 3.6058 | 24.67 | 2 | 171.5 | 3.5 |
| 1 0 6 | 3.5924 | 24.76 | 2 | 111.1 | 1.5 |
| 2 0 1 | 3.5805 | 24.85 | 2 | 341.0 | 13.7 |
| 1 1 −2 | 3.5789 | 24.86 | 4 | 355.1 | 29.7 |
| 0 1 4 | 3.5574 | 25.01 | 4 | 121.2 | 3.4 |
| 1 1 2 | 3.4972 | 25.45 | 4 | 493.8 | 54.7 |
| 2 0 −3 | 3.4822 | 25.56 | 2 | 506.7 | 28.5 |
| 2 0 2 | 3.4444 | 25.85 | 2 | 174.3 | 3.3 |
| 1 1 −3 | 3.4391 | 25.89 | 4 | 226.9 | 11.1 |
| 1 0 −7 | 3.4351 | 25.92 | 2 | 123.1 | 1.6 |
| 1 1 3 | 3.3317 | 26.74 | 4 | 186.4 | 7.0 |
| 2 0 −4 | 3.3152 | 26.87 | 2 | 167.7 | 2.8 |
| 0 1 5 | 3.2908 | 27.07 | 4 | 114.5 | 2.6 |
| 1 1 −4 | 3.2619 | 27.32 | 4 | 92.5 | 1.7 |
| 0 0 8 | 3.2490 | 27.43 | 2 | 175.9 | 3.0 |
| 1 1 4 | 3.1408 | 28.39 | 4 | 550.2 | 53.8 |
| 2 0 −5 | 3.1240 | 28.55 | 2 | 542.0 | 25.8 |
| 2 0 4 | 3.0753 | 29.01 | 2 | 508.8 | 22.0 |
| 1 0 −8 | 3.0711 | 29.05 | 2 | 149.8 | 1.9 |
| 1 1 −5 | 3.0659 | 29.10 | 4 | 456.4 | 35.1 |
| 1 1 5 | 2.9410 | 30.37 | 4 | 448.1 | 30.9 |
| 2 0 −6 | 2.9248 | 30.54 | 2 | 479.2 | 17.5 |
| 0 0 9 | 2.8880 | 30.94 | 2 | 233.7 | 4.0 |
| 2 0 5 | 2.8759 | 31.07 | 2 | 516.7 | 19.6 |
| 1 1 −6 | 2.8660 | 31.18 | 4 | 488.2 | 34.7 |
| 2 1 −1 | 2.7774 | 32.20 | 4 | 137.2 | 2.6 |
| 2 1 0 | 2.7735 | 32.25 | 4 | 155.1 | 3.3 |
| 1 0 −9 | 2.7707 | 32.28 | 2 | 155.3 | 1.6 |
| 1 1 6 | 2.7439 | 32.61 | 4 | 368.8 | 18.0 |
| 2 1 1 | 2.7387 | 32.67 | 4 | 143.7 | 2.7 |
| 2 0 −7 | 2.7287 | 32.79 | 2 | 294.7 | 5.7 |
| 2 0 6 | 2.6819 | 33.38 | 2 | 622.8 | 24.4 |
| 2 1 2 | 2.6763 | 33.46 | 4 | 106.8 | 1.4 |
| 1 1 −7 | 2.6720 | 33.51 | 4 | 668.7 | 55.7 |
| 0 0 10 | 2.5992 | 34.48 | 2 | 465.0 | 12.7 |
| 1 1 7 | 2.5566 | 35.07 | 4 | 578.7 | 37.8 |
| 2 0 −8 | 2.5428 | 35.27 | 2 | 558.7 | 17.4 |
| 2 0 7 | 2.4991 | 35.91 | 2 | 425.4 | 9.7 |
| 1 1 −8 | 2.4896 | 36.05 | 4 | 401.2 | 17.1 |
| 1 1 8 | 2.3829 | 37.72 | 4 | 347.3 | 11.6 |
| 2 0 −9 | 2.3704 | 37.93 | 2 | 387.3 | 7.1 |
| 0 0 11 | 2.3629 | 38.05 | 2 | 204.0 | 2.0 |
| 2 0 9 | 2.1761 | 41.46 | 2 | 470.3 | 8.6 |
| 1 1 −10 | 2.1679 | 41.63 | 4 | 501.1 | 19.4 |
| 0 0 12 | 2.1660 | 41.66 | 2 | 273.3 | 2.9 |
| 0 2 0 | 2.1256 | 42.49 | 2 | 1112.4 | 45.6 |
| 3 1 −1 | 2.1221 | 42.57 | 4 | 1091.3 | 87.5 |
| 3 1 −2 | 2.1141 | 42.74 | 4 | 177.1 | 2.3 |
| 3 1 1 | 2.0961 | 43.12 | 4 | 145.6 | 1.5 |
| 1 1 10 | 2.0795 | 43.48 | 4 | 242.6 | 4.1 |
| 0 2 3 | 2.0644 | 43.82 | 4 | 192.6 | 2.6 |
| 3 1 2 | 2.0637 | 43.83 | 4 | 202.4 | 2.8 |
| 3 1 −4 | 2.0586 | 43.95 | 4 | 203.0 | 2.8 |
| 2 0 10 | 2.0364 | 44.45 | 2 | 336.4 | 3.8 |
| 1 1 −11 | 2.0288 | 44.63 | 4 | 290.5 | 5.6 |
| 0 0 13 | 1.9994 | 45.32 | 2 | 667.5 | 14.2 |
| 3 1 4 | 1.9684 | 46.08 | 4 | 185.9 | 2.1 |
| 0 2 5 | 1.9675 | 46.10 | 4 | 182.6 | 2.0 |
| 3 1 −6 | 1.9610 | 46.26 | 4 | 156.9 | 1.5 |
| 1 1 11 | 1.9490 | 46.56 | 4 | 440.6 | 11.7 |
| 2 0 −12 | 1.9400 | 46.79 | 2 | 408.6 | 5.0 |
| 3 1 5 | 1.9097 | 47.58 | 4 | 158.4 | 1.4 |
| 0 2 6 | 1.9082 | 47.62 | 4 | 166.2 | 1.6 |
| 1 1 −12 | 1.9032 | 47.75 | 4 | 163.9 | 1.5 |
| 0 0 14 | 1.8566 | 49.03 | 2 | 643.6 | 11.1 |
| 2 2 −1 | 1.8392 | 49.52 | 4 | 221.8 | 2.6 |
| 2 2 0 | 1.8381 | 49.55 | 4 | 165.8 | 1.4 |
| 2 2 1 | 1.8278 | 49.85 | 4 | 288.6 | 4.3 |
| 4 0 −3 | 1.8228 | 50.00 | 2 | 289.3 | 2.1 |
| 2 2 −3 | 1.8144 | 50.24 | 4 | 437.1 | 9.6 |
| 4 0 1 | 1.8140 | 50.26 | 2 | 392.5 | 3.9 |
| 4 0 3 | 1.7593 | 51.93 | 2 | 462.1 | 5.0 |
| 2 2 −5 | 1.7575 | 51.99 | 4 | 459.1 | 9.8 |
| 2 2 4 | 1.7486 | 52.27 | 4 | 439.2 | 8.9 |
| 4 0 −6 | 1.7411 | 52.52 | 2 | 325.5 | 2.4 |
| 4 0 4 | 1.7222 | 53.14 | 2 | 363.1 | 2.9 |
| 2 2 −6 | 1.7196 | 53.23 | 4 | 403.3 | 7.2 |
| 3 1 8 | 1.7144 | 53.40 | 4 | 181.9 | 1.5 |
| 0 2 9 | 1.7119 | 53.48 | 4 | 201.1 | 1.8 |
| 2 2 5 | 1.7094 | 53.57 | 4 | 443.7 | 8.6 |
| 3 1 −10 | 1.7057 | 53.69 | 4 | 206.6 | 1.9 |
| 4 0 −7 | 1.7015 | 53.84 | 2 | 366.1 | 2.9 |
| 4 0 5 | 1.6803 | 54.57 | 2 | 363.6 | 2.8 |
| 2 2 −7 | 1.6770 | 54.69 | 4 | 255.6 | 2.7 |
| 2 2 6 | 1.6659 | 55.09 | 4 | 542.3 | 12.0 |
| 4 0 −8 | 1.6576 | 55.38 | 2 | 594.1 | 7.1 |
| 3 1 9 | 1.6481 | 55.73 | 4 | 397.7 | 6.3 |
| 0 2 10 | 1.6454 | 55.83 | 4 | 404.6 | 6.5 |
| 3 1 −11 | 1.6395 | 56.05 | 4 | 422.7 | 7.0 |
| 4 0 6 | 1.6349 | 56.22 | 2 | 491.5 | 4.7 |
| 2 2 −8 | 1.6309 | 56.37 | 4 | 489.2 | 9.3 |
| 1 1 14 | 1.6286 | 56.46 | 4 | 433.5 | 7.3 |
| 2 0 −15 | 1.6221 | 56.70 | 2 | 453.2 | 3.9 |
| 2 2 7 | 1.6191 | 56.82 | 4 | 372.2 | 5.3 |
| 4 0 −9 | 1.6108 | 57.14 | 2 | 343.5 | 2.2 |
| 3 1 10 | 1.5830 | 58.23 | 4 | 200.7 | 1.5 |
| 2 2 −9 | 1.5826 | 58.25 | 4 | 338.3 | 4.1 |
| 1 1 15 | 1.5414 | 59.97 | 4 | 324.0 | 3.5 |
| 2 0 −16 | 1.5356 | 60.22 | 2 | 290.5 | 1.4 |
| 2 2 9 | 1.5206 | 60.87 | 4 | 412.0 | 5.6 |
| 3 1 11 | 1.5199 | 60.90 | 4 | 238.0 | 1.9 |
| 0 2 12 | 1.5171 | 61.03 | 4 | 244.9 | 2.0 |
| 4 0 −11 | 1.5123 | 61.24 | 2 | 458.0 | 3.4 |
| 3 1 −13 | 1.5118 | 61.26 | 4 | 248.1 | 2.0 |
| 2 2 10 | 1.4705 | 63.18 | 4 | 298.4 | 2.7 |
| 1 1 16 | 1.4622 | 63.58 | 4 | 247.7 | 1.8 |
| 3 1 12 | 1.4591 | 63.73 | 4 | 634.7 | 11.9 |
| 0 2 13 | 1.4563 | 63.87 | 4 | 594.4 | 10.4 |
| 3 1 −14 | 1.4514 | 64.11 | 4 | 527.4 | 8.1 |
| 4 0 10 | 1.4380 | 64.78 | 2 | 401.6 | 2.3 |
| 1 1 −17 | 1.4343 | 64.97 | 4 | 289.7 | 2.4 |
| 2 2 −12 | 1.4330 | 65.03 | 4 | 366.7 | 3.8 |
| 3 1 13 | 1.4010 | 66.71 | 4 | 529.7 | 7.5 |
| 0 2 14 | 1.3983 | 66.86 | 4 | 575.8 | 8.8 |
| 3 1 −15 | 1.3936 | 67.11 | 4 | 591.2 | 9.2 |
| 1 1 17 | 1.3901 | 67.30 | 4 | 428.3 | 4.8 |
| 1 3 −2 | 1.3858 | 67.54 | 4 | 265.7 | 1.8 |
| 2 0 −18 | 1.3853 | 67.56 | 2 | 412.5 | 2.2 |
| 4 2 −3 | 1.3837 | 67.65 | 4 | 255.8 | 1.7 |
| 1 3 2 | 1.3809 | 67.81 | 4 | 383.8 | 3.8 |
| 4 2 1 | 1.3799 | 67.87 | 4 | 353.8 | 3.2 |
| 5 1 −4 | 1.3771 | 68.02 | 4 | 383.3 | 3.8 |
| 2 0 17 | 1.3687 | 68.50 | 2 | 411.7 | 2.1 |
| 1 1 −18 | 1.3647 | 68.73 | 4 | 335.7 | 2.8 |
| 1 3 4 | 1.3558 | 69.24 | 4 | 420.0 | 4.4 |
| 4 2 3 | 1.3553 | 69.27 | 4 | 416.0 | 4.3 |
| 5 1 −6 | 1.3513 | 69.51 | 4 | 403.9 | 4.0 |
| 1 3 −5 | 1.3496 | 69.61 | 4 | 355.7 | 3.1 |
| 5 1 3 | 1.3494 | 69.62 | 4 | 410.1 | 4.1 |
| 4 2 −6 | 1.3470 | 69.76 | 4 | 293.7 | 2.1 |

### Limits

Texture, absorption, anomalous scattering and diffuse scattering are left out. The peaks' angles have no error bar, since PET-MAD's relaxed structure is too far from DFT's for their lines to be compared. No thermal factors or expansion could be calculated for S58, since too many of its interpolated phonons in PET-MAD are imaginary. Neutrons are strongly absorbed by natural Sm, and that absorption is left out. No neutron scattering length is tabulated for Po in pymatgen, so there is no neutron pattern.
